# Simulated properties of Fr5Hg, polymorph S3

Fr5Hg is treated as an alloy, with no charges. A structure search gave the polymorphs and their orderings their names. PET-MAD and PET-OMat are open learned potentials, and are named wherever they're used. These logs supplement a report on the compound, whose other calculations supply the inputs that aren't derived here.

S3, an ordered state, as partly relaxed in r²SCAN+rVV10 with no U, in fractional coordinates:
P1; a 5.180, b 20.729, c 43.538, α 87.2, β 88.9, γ 84.0
Fr 0.450 0.542 0.996
Fr 0.706 0.796 0.016
Fr 0.102 0.674 0.908
Fr 0.331 0.918 0.915
Fr 0.740 0.801 0.810
Fr 0.493 0.551 0.801
Fr 0.444 0.926 0.708
Fr 0.152 0.688 0.705
Fr 0.531 0.564 0.608
Fr 0.777 0.814 0.603
Fr 0.148 0.695 0.507
Fr 0.425 0.948 0.503
Fr 0.899 0.846 0.385
Fr 0.528 0.577 0.416
Fr 0.783 0.028 0.276
Fr 0.417 0.831 0.268
Fr 0.995 0.712 0.198
Fr 0.579 0.503 0.192
Fr 0.381 0.882 0.136
Fr 0.062 0.628 0.098
Fr 0.904 0.031 0.031
Fr 0.147 0.282 0.997
Fr 0.494 0.154 0.913
Fr 0.843 0.412 0.901
Fr 0.218 0.297 0.802
Fr 0.927 0.043 0.809
Fr 0.859 0.428 0.705
Fr 0.583 0.172 0.708
Fr 0.999 0.059 0.607
Fr 0.241 0.304 0.609
Fr 0.631 0.195 0.505
Fr 0.881 0.442 0.510
Fr 0.297 0.329 0.409
Fr 0.036 0.082 0.394
Fr 0.583 0.461 0.304
Fr 0.199 0.243 0.293
Fr 0.190 0.287 0.183
Fr 0.784 0.081 0.163
Fr 0.685 0.386 0.087
Fr 0.983 0.662 0.318
Hg 0.050 0.560 0.251
Hg 0.868 0.903 0.205
Hg 0.515 0.637 0.255
Hg 0.339 0.978 0.211
Hg 0.257 0.122 0.226
Hg 0.650 0.339 0.241
Hg 0.721 0.193 0.232
Hg 0.116 0.413 0.245
Fr has 2 to 13 neighbours at 3.68–5.19 Å; Hg has 6 to 9 neighbours at 2.97–4.14 Å (uncounted ones from 3.03).

A calculation below may use another cell or other axes, or relax the structure again.

## Thermal conductivity of the lattice of polymorph S3

The potential here is PET-MAD (pet-mad-s v1.6.0), an open one that learned r²SCAN and covers these elements. It has no spin–orbit coupling, and no bar covers that. Fr is given a mass of 223.02, and the heat and damage of radioactive decay are left out.

Phonons carry heat in two ways. Each mode travels as a particle until it is scattered, which gives κ = Σ c·v·v·τ/V from its heat capacity c, group velocity v and lifetime τ. Where branches lie closer together than their widths, heat also passes between them like a wave. That second part, the coherence, comes from the terms of the Green–Kubo formula that join two different branches at one wave vector, each weighted by a Lorentzian of their difference in frequency with the sum of their widths. It is negligible in simple crystals, but its share grows with temperature, and it can dominate in large or soft cells. Both need the modes' widths, and so the cubic part of the energy.

### Polymorph S3

The structure (48 atoms in the primitive cell) is at rest in the potential, and its harmonic constants come from a supercell of 192 atoms.

#### How anharmonic it is

Six supercells were drawn at each temperature from the harmonic phonons' own distribution of displacements, with zero-point motion and without modes under 0.3 THz. The measure is the rms of the force that the harmonic constants miss, over the rms of the whole force. Perturbation theory is taken here to be rough where that passes 0.4.

| T (K) | All atoms | Hg | Fr |
| --- | --- | --- | --- |
| 100 | 0.469 | 0.370 | 0.502 |
| 300 | 0.818 | 0.493 | 0.985 |
| 600 | 0.928 | 0.678 | 1.171 |

#### Third-order force constants

Each atom of the primitive cell was moved by ±0.03 Å along each axis, together with each atom within 6.89 Å of it, in a supercell of 144 atoms. That took 29,808 supercells. From the force F on a third atom, Φ = −[F(+,+) − F(+,−) − F(−,+) + F(−,−)]/(4h²), where h is the step. The constants were kept for the 8,196 ordered sets of three atoms, the first in the primitive cell, that all lie within that range of one another. They should not depend on the order of the three, and averaging over the orders changed them by 1.63%. They should also sum to zero over any one atom, since moving the whole crystal costs nothing. The cut-off breaks that rule slightly, and restoring it changed them by 13.83%.

#### Widths

A mode decays into two others, or merges with one, at a rate given by the golden rule, and its width is that rate over 2π. The sum runs over a mesh of 126 wave vectors, of which 64 are distinct, with tetrahedra for the conservation of energy. Natural isotopes add a width that doesn't depend on temperature. Widths here are full widths in THz, and a lifetime is τ = 1/(2π × width). These are the optical modes at Γ. The rule fails for a mode that is wider than its frequency, and overstates the isotopes' width in a flat branch.

| Mode | THz | Width at 100 K | 300 K | 600 K | From isotopes | Lifetime at 300 K (ps) |
| --- | --- | --- | --- | --- | --- | --- |
| 4 | 0.13 | 0.0547 | overdamped | overdamped | 0.0000 | overdamped |
| 5 | 0.16 | 0.0719 | overdamped | overdamped | 0.0000 | overdamped |
| 6 | 0.22 | 0.1736 | overdamped | overdamped | 0.0000 | overdamped |
| 7 | 0.23 | overdamped | overdamped | overdamped | 0.0000 | overdamped |
| 8 | 0.26 | 0.1425 | overdamped | overdamped | 0.0000 | overdamped |
| 9 | 0.30 | 0.1787 | overdamped | overdamped | 0.0000 | overdamped |
| 10 | 0.31 | 0.1516 | overdamped | overdamped | 0.0000 | overdamped |
| 11 | 0.31 | 0.1851 | overdamped | overdamped | 0.0000 | overdamped |
| 12 | 0.35 | 0.1660 | overdamped | overdamped | 0.0000 | overdamped |
| 13 | 0.36 | 0.2344 | overdamped | overdamped | 0.0000 | overdamped |
| 14 | 0.37 | 0.1286 | overdamped | overdamped | 0.0000 | overdamped |
| 15 | 0.38 | overdamped | overdamped | overdamped | 0.0000 | overdamped |
| 16 | 0.39 | 0.3930 | overdamped | overdamped | 0.0000 | overdamped |
| 17 | 0.41 | 0.2778 | overdamped | overdamped | 0.0000 | overdamped |
| 18 | 0.41 | 0.1964 | overdamped | overdamped | 0.0000 | overdamped |
| 19 | 0.43 | 0.1922 | overdamped | overdamped | 0.0000 | overdamped |
| 20 | 0.44 | 0.1834 | overdamped | overdamped | 0.0000 | overdamped |
| 21 | 0.46 | 0.2643 | overdamped | overdamped | 0.0000 | overdamped |
| 22 | 0.47 | 0.2742 | overdamped | overdamped | 0.0000 | overdamped |
| 23 | 0.48 | 0.2896 | overdamped | overdamped | 0.0000 | overdamped |
| 24 | 0.48 | 0.2354 | overdamped | overdamped | 0.0000 | overdamped |
| 25 | 0.51 | 0.1836 | overdamped | overdamped | 0.0000 | overdamped |
| 26 | 0.52 | 0.2406 | overdamped | overdamped | 0.0000 | overdamped |
| 27 | 0.54 | 0.3076 | overdamped | overdamped | 0.0000 | overdamped |
| 28 | 0.54 | 0.2100 | overdamped | overdamped | 0.0000 | overdamped |
| 29 | 0.56 | 0.3455 | overdamped | overdamped | 0.0000 | overdamped |
| 30 | 0.58 | 0.1742 | 0.5265 | overdamped | 0.0000 | 0.302 |
| 31 | 0.59 | 0.2137 | overdamped | overdamped | 0.0000 | overdamped |
| 32 | 0.60 | 0.3068 | overdamped | overdamped | 0.0000 | overdamped |
| 33 | 0.61 | 0.3428 | overdamped | overdamped | 0.0000 | overdamped |
| 34 | 0.62 | 0.1428 | 0.4327 | overdamped | 0.0000 | 0.368 |
| 35 | 0.65 | 0.3305 | overdamped | overdamped | 0.0000 | overdamped |
| 36 | 0.67 | 0.2633 | overdamped | overdamped | 0.0000 | overdamped |
| 37 | 0.68 | 0.2882 | overdamped | overdamped | 0.0000 | overdamped |
| 38 | 0.70 | 0.1852 | 0.5588 | overdamped | 0.0000 | 0.285 |
| 39 | 0.73 | 0.3343 | overdamped | overdamped | 0.0000 | overdamped |
| 40 | 0.73 | 0.3240 | overdamped | overdamped | 0.0000 | overdamped |
| 41 | 0.75 | 0.3534 | overdamped | overdamped | 0.0000 | overdamped |
| 42 | 0.77 | 0.2776 | overdamped | overdamped | 0.0000 | overdamped |
| 43 | 0.78 | 0.2365 | 0.7124 | overdamped | 0.0000 | 0.223 |
| 44 | 0.79 | 0.1580 | 0.4783 | overdamped | 0.0000 | 0.333 |
| 45 | 0.80 | 0.2506 | 0.7570 | overdamped | 0.0000 | 0.210 |
| 46 | 0.81 | 0.2717 | overdamped | overdamped | 0.0000 | overdamped |
| 47 | 0.83 | 0.1424 | 0.4306 | overdamped | 0.0000 | 0.370 |
| 48 | 0.84 | 0.2448 | 0.7392 | overdamped | 0.0000 | 0.215 |
| 49 | 0.85 | 0.3081 | overdamped | overdamped | 0.0000 | overdamped |
| 50 | 0.86 | 0.1479 | 0.4464 | overdamped | 0.0000 | 0.357 |
| 51 | 0.87 | 0.1912 | 0.5780 | overdamped | 0.0000 | 0.275 |
| 52 | 0.89 | 0.3607 | overdamped | overdamped | 0.0000 | overdamped |
| 53 | 0.90 | 0.2001 | 0.6040 | overdamped | 0.0000 | 0.264 |
| 54 | 0.91 | 0.2455 | 0.7408 | overdamped | 0.0000 | 0.215 |
| 55 | 0.92 | 0.3063 | overdamped | overdamped | 0.0000 | overdamped |
| 56 | 0.95 | 0.2781 | 0.8379 | overdamped | 0.0000 | 0.190 |
| 57 | 0.95 | 0.3050 | 0.9174 | overdamped | 0.0000 | 0.173 |
| 58 | 0.97 | 0.2872 | 0.8650 | overdamped | 0.0000 | 0.184 |
| 59 | 0.97 | 0.1920 | 0.5793 | overdamped | 0.0000 | 0.275 |
| 60 | 0.99 | 0.2227 | 0.6707 | overdamped | 0.0000 | 0.237 |
| 61 | 1.01 | 0.1530 | 0.4620 | 0.9245 | 0.0000 | 0.344 |
| 62 | 1.03 | 0.2292 | 0.6888 | overdamped | 0.0000 | 0.231 |
| 63 | 1.05 | 0.2460 | 0.7414 | overdamped | 0.0000 | 0.215 |
| 64 | 1.06 | 0.1401 | 0.4223 | 0.8449 | 0.0001 | 0.377 |
| 65 | 1.07 | 0.1318 | 0.3971 | 0.7946 | 0.0001 | 0.401 |
| 66 | 1.07 | 0.2067 | 0.6216 | overdamped | 0.0000 | 0.256 |
| 67 | 1.09 | 0.1781 | 0.5365 | 1.0735 | 0.0000 | 0.297 |
| 68 | 1.10 | 0.2085 | 0.6276 | overdamped | 0.0000 | 0.254 |
| 69 | 1.10 | 0.1868 | 0.5623 | overdamped | 0.0001 | 0.283 |
| 70 | 1.11 | 0.1888 | 0.5680 | overdamped | 0.0001 | 0.280 |
| 71 | 1.12 | 0.1890 | 0.5684 | overdamped | 0.0000 | 0.280 |
| 72 | 1.14 | 0.2647 | 0.7954 | overdamped | 0.0000 | 0.200 |
| 73 | 1.15 | 0.2075 | 0.6241 | overdamped | 0.0000 | 0.255 |
| 74 | 1.17 | 0.2443 | 0.7343 | overdamped | 0.0000 | 0.217 |
| 75 | 1.19 | 0.1738 | 0.5214 | 1.0428 | 0.0001 | 0.305 |
| 76 | 1.19 | 0.1725 | 0.5196 | 1.0397 | 0.0000 | 0.306 |
| 77 | 1.20 | 0.0886 | 0.2672 | 0.5346 | 0.0002 | 0.595 |
| 78 | 1.21 | 0.1710 | 0.5134 | 1.0268 | 0.0000 | 0.310 |
| 79 | 1.22 | 0.2312 | 0.6941 | overdamped | 0.0001 | 0.229 |
| 80 | 1.22 | 0.1242 | 0.3734 | 0.7469 | 0.0001 | 0.426 |
| 81 | 1.23 | 0.2237 | 0.6734 | overdamped | 0.0000 | 0.236 |
| 82 | 1.24 | 0.1714 | 0.5148 | 1.0296 | 0.0002 | 0.309 |
| 83 | 1.26 | 0.1574 | 0.4740 | 0.9484 | 0.0003 | 0.336 |
| 84 | 1.27 | 0.1241 | 0.3729 | 0.7458 | 0.0001 | 0.427 |
| 85 | 1.28 | 0.1695 | 0.5097 | 1.0196 | 0.0001 | 0.312 |
| 86 | 1.29 | 0.3458 | 1.0377 | overdamped | 0.0000 | 0.153 |
| 87 | 1.30 | 0.3412 | 1.0246 | overdamped | 0.0000 | 0.155 |
| 88 | 1.31 | 0.5035 | overdamped | overdamped | 0.0000 | overdamped |
| 89 | 1.32 | 0.2763 | 0.8305 | overdamped | 0.0000 | 0.192 |
| 90 | 1.34 | 0.2677 | 0.8038 | overdamped | 0.0000 | 0.198 |
| 91 | 1.36 | 0.2639 | 0.7907 | overdamped | 0.0000 | 0.201 |
| 92 | 1.37 | 0.2780 | 0.8371 | overdamped | 0.0000 | 0.190 |
| 93 | 1.38 | 0.2809 | 0.8460 | overdamped | 0.0000 | 0.188 |
| 94 | 1.39 | 0.2555 | 0.7668 | overdamped | 0.0000 | 0.208 |
| 95 | 1.40 | 0.2078 | 0.6236 | 1.2473 | 0.0000 | 0.255 |
| 96 | 1.40 | 0.3326 | 0.9977 | overdamped | 0.0000 | 0.160 |
| 97 | 1.41 | 0.3042 | 0.9148 | overdamped | 0.0000 | 0.174 |
| 98 | 1.42 | 0.2978 | 0.8932 | overdamped | 0.0000 | 0.178 |
| 99 | 1.43 | 0.2592 | 0.7781 | overdamped | 0.0000 | 0.205 |
| 100 | 1.45 | 0.3425 | 1.0258 | overdamped | 0.0000 | 0.155 |
| 101 | 1.45 | 0.2338 | 0.7002 | 1.4002 | 0.0000 | 0.227 |
| 102 | 1.47 | 0.2500 | 0.7478 | overdamped | 0.0000 | 0.213 |
| 103 | 1.48 | 0.2480 | 0.7412 | overdamped | 0.0000 | 0.215 |
| 104 | 1.49 | 0.1800 | 0.5385 | 1.0768 | 0.0000 | 0.296 |
| 105 | 1.50 | 0.1972 | 0.5888 | 1.1770 | 0.0001 | 0.270 |
| 106 | 1.51 | 0.2084 | 0.6238 | 1.2472 | 0.0001 | 0.255 |
| 107 | 1.51 | 0.2601 | 0.7771 | overdamped | 0.0000 | 0.205 |
| 108 | 1.53 | 0.2388 | 0.7153 | 1.4304 | 0.0000 | 0.223 |
| 109 | 1.53 | 0.2353 | 0.7021 | 1.4035 | 0.0000 | 0.227 |
| 110 | 1.54 | 0.1705 | 0.5099 | 1.0195 | 0.0000 | 0.312 |
| 111 | 1.56 | 0.2333 | 0.6976 | 1.3947 | 0.0000 | 0.228 |
| 112 | 1.56 | 0.2769 | 0.8267 | overdamped | 0.0000 | 0.193 |
| 113 | 1.58 | 0.2169 | 0.6478 | 1.2951 | 0.0000 | 0.246 |
| 114 | 1.62 | 0.2406 | 0.7169 | 1.4328 | 0.0001 | 0.222 |
| 115 | 1.64 | 0.1157 | 0.3445 | 0.6885 | 0.0004 | 0.461 |
| 116 | 1.64 | 0.3023 | 0.9017 | overdamped | 0.0000 | 0.177 |
| 117 | 1.66 | 0.2416 | 0.7203 | 1.4398 | 0.0001 | 0.221 |
| 118 | 1.67 | 0.3438 | 1.0239 | overdamped | 0.0000 | 0.155 |
| 119 | 1.69 | 0.3727 | 1.1092 | overdamped | 0.0000 | 0.143 |
| 120 | 1.70 | 0.3257 | 0.9698 | overdamped | 0.0000 | 0.164 |
| 121 | 1.71 | 0.1707 | 0.5078 | 1.0148 | 0.0002 | 0.313 |
| 122 | 1.73 | 0.2433 | 0.7233 | 1.4455 | 0.0001 | 0.220 |
| 123 | 1.73 | 0.2691 | 0.7993 | 1.5972 | 0.0001 | 0.199 |
| 124 | 1.74 | 0.1301 | 0.3865 | 0.7723 | 0.0005 | 0.411 |
| 125 | 1.75 | 0.1579 | 0.4687 | 0.9365 | 0.0004 | 0.339 |
| 126 | 1.77 | 0.2182 | 0.6486 | 1.2960 | 0.0000 | 0.245 |
| 127 | 1.79 | 0.2327 | 0.6915 | 1.3818 | 0.0000 | 0.230 |
| 128 | 1.79 | 0.1790 | 0.5312 | 1.0614 | 0.0002 | 0.299 |
| 129 | 1.80 | 0.2853 | 0.8464 | 1.6910 | 0.0001 | 0.188 |
| 130 | 1.85 | 0.1310 | 0.3884 | 0.7759 | 0.0003 | 0.410 |
| 131 | 1.88 | 0.0836 | 0.2476 | 0.4946 | 0.0007 | 0.641 |
| 132 | 1.90 | 0.1866 | 0.5530 | 1.1046 | 0.0002 | 0.288 |
| 133 | 1.92 | 0.1746 | 0.5175 | 1.0338 | 0.0001 | 0.307 |
| 134 | 1.93 | 0.2375 | 0.7037 | 1.4058 | 0.0001 | 0.226 |
| 135 | 1.96 | 0.1890 | 0.5597 | 1.1179 | 0.0001 | 0.284 |
| 136 | 1.98 | 0.2743 | 0.8121 | 1.6221 | 0.0000 | 0.196 |
| 137 | 2.07 | 0.0887 | 0.2625 | 0.5243 | 0.0000 | 0.606 |
| 138 | 2.15 | 0.1625 | 0.4813 | 0.9615 | 0.0000 | 0.331 |
| 139 | 2.20 | 0.3896 | 1.1526 | overdamped | 0.0000 | 0.138 |
| 140 | 2.22 | 0.1818 | 0.5375 | 1.0735 | 0.0000 | 0.296 |
| 141 | 2.26 | 0.1708 | 0.5045 | 1.0076 | 0.0000 | 0.315 |
| 142 | 2.33 | 0.2359 | 0.6965 | 1.3909 | 0.0000 | 0.228 |
| 143 | 2.38 | 0.1623 | 0.4792 | 0.9570 | 0.0000 | 0.332 |
| 144 | 2.43 | 0.1927 | 0.5703 | 1.1390 | 0.0000 | 0.279 |

Over the whole mesh at 300 K, with the branches numbered by frequency and the means weighted by heat capacity:

| Branch | Mean THz | Heat capacity (kJ/(m³ K)) | Mean speed (km/s) | Mean width (THz) | Particle conductivity (mW/(m K)) |
| --- | --- | --- | --- | --- | --- |
| 1 | 0.24 | 1.7 | 1.442 | overdamped | 1.8 |
| 2 | 0.29 | 1.9 | 1.646 | overdamped | 0.6 |
| 3 | 0.29 | 2.4 | 1.386 | overdamped | 0.9 |
| 4 | 0.30 | 2.7 | 1.248 | overdamped | 0.6 |
| 5 | 0.34 | 2.7 | 0.864 | overdamped | 0.3 |
| 6 | 0.36 | 2.7 | 0.911 | overdamped | 0.4 |
| 7 | 0.38 | 2.7 | 0.778 | overdamped | 0.3 |
| 8 | 0.40 | 2.7 | 0.663 | overdamped | 0.2 |
| 9 | 0.42 | 2.7 | 0.717 | overdamped | 0.2 |
| 10 | 0.44 | 2.7 | 0.642 | overdamped | 0.2 |
| 11 | 0.45 | 2.7 | 0.533 | overdamped | 0.1 |
| 12 | 0.47 | 2.7 | 0.536 | overdamped | 0.1 |
| 13 | 0.48 | 2.7 | 0.571 | overdamped | 0.1 |
| 14 | 0.49 | 2.7 | 0.530 | overdamped | 0.1 |
| 15 | 0.51 | 2.7 | 0.487 | overdamped | 0.1 |
| 16 | 0.52 | 2.7 | 0.490 | overdamped | 0.1 |
| 17 | 0.53 | 2.7 | 0.437 | overdamped | 0.1 |
| 18 | 0.54 | 2.7 | 0.470 | overdamped | 0.1 |
| 19 | 0.55 | 2.7 | 0.508 | overdamped | 0.1 |
| 20 | 0.56 | 2.7 | 0.529 | overdamped | 0.1 |
| 21 | 0.57 | 2.7 | 0.525 | overdamped | 0.1 |
| 22 | 0.59 | 2.7 | 0.464 | overdamped | 0.1 |
| 23 | 0.60 | 2.7 | 0.470 | overdamped | 0.1 |
| 24 | 0.61 | 2.7 | 0.569 | overdamped | 0.1 |
| 25 | 0.62 | 2.7 | 0.496 | overdamped | 0.1 |
| 26 | 0.64 | 2.7 | 0.426 | overdamped | 0.1 |
| 27 | 0.65 | 2.7 | 0.513 | overdamped | 0.1 |
| 28 | 0.66 | 2.7 | 0.464 | overdamped | 0.1 |
| 29 | 0.67 | 2.7 | 0.464 | overdamped | 0.1 |
| 30 | 0.68 | 2.7 | 0.430 | overdamped | 0.1 |
| 31 | 0.69 | 2.7 | 0.434 | overdamped | 0.1 |
| 32 | 0.70 | 2.7 | 0.435 | overdamped | 0.1 |
| 33 | 0.72 | 2.7 | 0.395 | overdamped | 0.0 |
| 34 | 0.73 | 2.7 | 0.359 | overdamped | 0.0 |
| 35 | 0.74 | 2.7 | 0.332 | overdamped | 0.0 |
| 36 | 0.75 | 2.7 | 0.314 | overdamped | 0.0 |
| 37 | 0.77 | 2.7 | 0.340 | overdamped | 0.0 |
| 38 | 0.78 | 2.7 | 0.362 | overdamped | 0.0 |
| 39 | 0.79 | 2.7 | 0.303 | 0.7822 | 0.0 |
| 40 | 0.80 | 2.7 | 0.270 | 0.7740 | 0.0 |
| 41 | 0.82 | 2.7 | 0.264 | overdamped | 0.0 |
| 42 | 0.83 | 2.7 | 0.231 | 0.7465 | 0.0 |
| 43 | 0.84 | 2.7 | 0.238 | 0.7743 | 0.0 |
| 44 | 0.85 | 2.7 | 0.252 | 0.7820 | 0.0 |
| 45 | 0.86 | 2.7 | 0.264 | 0.7199 | 0.0 |
| 46 | 0.87 | 2.7 | 0.207 | 0.7237 | 0.0 |
| 47 | 0.88 | 2.7 | 0.209 | 0.7847 | 0.0 |
| 48 | 0.89 | 2.7 | 0.250 | 0.7707 | 0.0 |
| 49 | 0.91 | 2.7 | 0.284 | 0.8111 | 0.0 |
| 50 | 0.92 | 2.7 | 0.240 | 0.7826 | 0.0 |
| 51 | 0.93 | 2.7 | 0.273 | 0.8073 | 0.0 |
| 52 | 0.94 | 2.7 | 0.323 | 0.7740 | 0.1 |
| 53 | 0.95 | 2.7 | 0.298 | 0.7593 | 0.0 |
| 54 | 0.96 | 2.7 | 0.335 | 0.7254 | 0.0 |
| 55 | 0.97 | 2.7 | 0.349 | 0.7520 | 0.0 |
| 56 | 0.98 | 2.7 | 0.328 | 0.7699 | 0.0 |
| 57 | 0.99 | 2.7 | 0.335 | 0.7852 | 0.0 |
| 58 | 1.00 | 2.7 | 0.373 | 0.7255 | 0.1 |
| 59 | 1.01 | 2.7 | 0.339 | 0.7239 | 0.0 |
| 60 | 1.02 | 2.7 | 0.390 | 0.7239 | 0.0 |
| 61 | 1.04 | 2.7 | 0.411 | 0.7202 | 0.1 |
| 62 | 1.05 | 2.7 | 0.404 | 0.6906 | 0.1 |
| 63 | 1.06 | 2.7 | 0.366 | 0.6765 | 0.0 |
| 64 | 1.07 | 2.7 | 0.415 | 0.6730 | 0.1 |
| 65 | 1.08 | 2.7 | 0.372 | 0.6404 | 0.1 |
| 66 | 1.09 | 2.7 | 0.340 | 0.6391 | 0.0 |
| 67 | 1.10 | 2.7 | 0.394 | 0.6634 | 0.1 |
| 68 | 1.11 | 2.7 | 0.454 | 0.6653 | 0.1 |
| 69 | 1.12 | 2.7 | 0.340 | 0.6450 | 0.0 |
| 70 | 1.13 | 2.7 | 0.423 | 0.6430 | 0.1 |
| 71 | 1.15 | 2.7 | 0.359 | 0.6264 | 0.0 |
| 72 | 1.16 | 2.7 | 0.458 | 0.6772 | 0.1 |
| 73 | 1.17 | 2.7 | 0.376 | 0.6939 | 0.0 |
| 74 | 1.18 | 2.7 | 0.385 | 0.6628 | 0.0 |
| 75 | 1.19 | 2.7 | 0.429 | 0.6721 | 0.1 |
| 76 | 1.20 | 2.7 | 0.436 | 0.6354 | 0.1 |
| 77 | 1.21 | 2.7 | 0.375 | 0.6359 | 0.0 |
| 78 | 1.22 | 2.7 | 0.371 | 0.6354 | 0.0 |
| 79 | 1.23 | 2.7 | 0.366 | 0.6489 | 0.0 |
| 80 | 1.24 | 2.7 | 0.331 | 0.5958 | 0.0 |
| 81 | 1.25 | 2.7 | 0.333 | 0.6558 | 0.0 |
| 82 | 1.26 | 2.7 | 0.344 | 0.6404 | 0.0 |
| 83 | 1.27 | 2.7 | 0.355 | 0.6072 | 0.0 |
| 84 | 1.28 | 2.7 | 0.303 | 0.6108 | 0.0 |
| 85 | 1.29 | 2.7 | 0.398 | 0.6733 | 0.1 |
| 86 | 1.30 | 2.7 | 0.407 | 0.6772 | 0.1 |
| 87 | 1.31 | 2.7 | 0.431 | 0.6813 | 0.1 |
| 88 | 1.32 | 2.7 | 0.462 | 0.6740 | 0.1 |
| 89 | 1.33 | 2.7 | 0.427 | 0.7074 | 0.1 |
| 90 | 1.34 | 2.7 | 0.428 | 0.7359 | 0.1 |
| 91 | 1.35 | 2.7 | 0.396 | 0.7561 | 0.0 |
| 92 | 1.36 | 2.7 | 0.478 | 0.7844 | 0.1 |
| 93 | 1.37 | 2.7 | 0.447 | 0.7709 | 0.1 |
| 94 | 1.39 | 2.7 | 0.473 | 0.7590 | 0.1 |
| 95 | 1.40 | 2.7 | 0.394 | 0.7739 | 0.0 |
| 96 | 1.42 | 2.7 | 0.323 | 0.7194 | 0.0 |
| 97 | 1.43 | 2.7 | 0.313 | 0.7829 | 0.0 |
| 98 | 1.44 | 2.7 | 0.317 | 0.8261 | 0.0 |
| 99 | 1.46 | 2.7 | 0.259 | 0.8412 | 0.0 |
| 100 | 1.47 | 2.7 | 0.266 | 0.9097 | 0.0 |
| 101 | 1.48 | 2.7 | 0.217 | 0.6871 | 0.0 |
| 102 | 1.50 | 2.7 | 0.219 | 0.7038 | 0.0 |
| 103 | 1.51 | 2.7 | 0.205 | 0.7267 | 0.0 |
| 104 | 1.52 | 2.7 | 0.212 | 0.7023 | 0.0 |
| 105 | 1.53 | 2.7 | 0.217 | 0.7011 | 0.0 |
| 106 | 1.55 | 2.7 | 0.242 | 0.7082 | 0.0 |
| 107 | 1.56 | 2.7 | 0.199 | 0.7541 | 0.0 |
| 108 | 1.58 | 2.7 | 0.185 | 0.7082 | 0.0 |
| 109 | 1.59 | 2.7 | 0.280 | 0.6926 | 0.0 |
| 110 | 1.61 | 2.7 | 0.197 | 0.6484 | 0.0 |
| 111 | 1.63 | 2.7 | 0.278 | 0.6748 | 0.0 |
| 112 | 1.64 | 2.7 | 0.319 | 0.6682 | 0.1 |
| 113 | 1.65 | 2.7 | 0.217 | 0.6690 | 0.0 |
| 114 | 1.67 | 2.7 | 0.236 | 0.6063 | 0.0 |
| 115 | 1.69 | 2.7 | 0.294 | 0.7101 | 0.0 |
| 116 | 1.70 | 2.7 | 0.395 | 0.7162 | 0.1 |
| 117 | 1.71 | 2.7 | 0.350 | 0.6731 | 0.1 |
| 118 | 1.72 | 2.7 | 0.368 | 0.6843 | 0.0 |
| 119 | 1.74 | 2.7 | 0.298 | 0.6954 | 0.0 |
| 120 | 1.75 | 2.7 | 0.285 | 0.6836 | 0.0 |
| 121 | 1.76 | 2.7 | 0.330 | 0.6714 | 0.0 |
| 122 | 1.77 | 2.7 | 0.384 | 0.6563 | 0.1 |
| 123 | 1.79 | 2.7 | 0.430 | 0.6942 | 0.1 |
| 124 | 1.81 | 2.7 | 0.526 | 0.8233 | 0.1 |
| 125 | 1.82 | 2.7 | 0.581 | 0.7641 | 0.1 |
| 126 | 1.83 | 2.7 | 0.593 | 0.7877 | 0.1 |
| 127 | 1.85 | 2.7 | 0.507 | 0.6506 | 0.1 |
| 128 | 1.86 | 2.7 | 0.589 | 0.6562 | 0.1 |
| 129 | 1.88 | 2.7 | 0.525 | 0.5778 | 0.1 |
| 130 | 1.90 | 2.7 | 0.409 | 0.5421 | 0.1 |
| 131 | 1.91 | 2.7 | 0.443 | 0.5627 | 0.1 |
| 132 | 1.94 | 2.7 | 0.308 | 0.5444 | 0.0 |
| 133 | 1.95 | 2.7 | 0.384 | 0.5320 | 0.1 |
| 134 | 1.97 | 2.7 | 0.336 | 0.5755 | 0.1 |
| 135 | 1.99 | 2.7 | 0.431 | 0.6067 | 0.1 |
| 136 | 2.01 | 2.7 | 0.408 | 0.5978 | 0.1 |
| 137 | 2.05 | 2.7 | 0.310 | 0.4363 | 0.1 |
| 138 | 2.08 | 2.7 | 0.367 | 0.5117 | 0.1 |
| 139 | 2.12 | 2.7 | 0.367 | 0.6719 | 0.0 |
| 140 | 2.13 | 2.7 | 0.355 | 0.6275 | 0.0 |
| 141 | 2.17 | 2.7 | 0.633 | 0.5174 | 0.2 |
| 142 | 2.23 | 2.7 | 0.581 | 0.5479 | 0.1 |
| 143 | 2.28 | 2.7 | 0.527 | 0.3980 | 0.1 |
| 144 | 2.32 | 2.7 | 0.732 | 0.4896 | 0.2 |

The heat capacity comes to 0.386 MJ/(m³ K), and the last column to 0.0125 W/(m K). The mean mode moves at 0.42 km/s. Weighted by the particle conductivity, the median speed is 1.31 km/s, the median lifetime 0.27 ps and the median mean free path 0.33 nm.

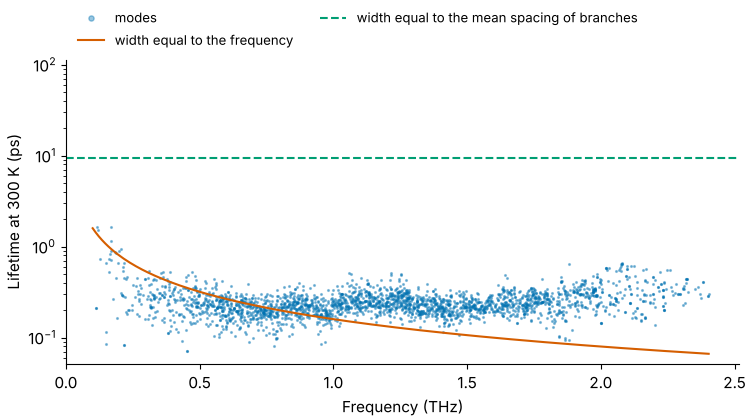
The lifetimes at 300 K of 2,500 modes of S3, picked at random from the mesh's distinct wave vectors. Modes below the dashed line overlap their neighbours, as do some above it where branches crowd. Below the solid line a mode would hardly oscillate, and 603 of those drawn lie there.

#### The conductivity

Conductivities are in W/(m K). x, y and z are the Cartesian axes in which the conventional cell's unit vectors are a = (1.000, 0.000, −0.010), b = (0.102, 0.995, −0.003), c = (0.010, 0.048, 0.999).

| T (K) | xx | yy | zz | yz | xz | xy | Mean as particles | Mean between branches | Mean in total | Width ÷ frequency, capped at 100%, mean by heat capacity |
| --- | --- | --- | --- | --- | --- | --- | --- | --- | --- | --- |
| 50 | 0.223 | 0.394 | 0.113 | −0.011 | −0.019 | −0.174 | 0.071 | 0.172 | 0.243 | 13.5% |
| 100 | 0.161 | 0.270 | 0.102 | −0.011 | −0.018 | −0.105 | 0.037 | 0.141 | 0.178 | 25.8% |
| 150 | 0.127 | 0.208 | 0.088 | −0.009 | −0.016 | −0.074 | 0.025 | 0.116 | 0.141 | 37.5% |
| 200 | 0.105 | 0.170 | 0.077 | −0.008 | −0.014 | −0.057 | 0.019 | 0.098 | 0.117 | 48.0% |
| 300 | 0.078 | 0.125 | 0.060 | −0.006 | −0.011 | −0.039 | 0.013 | 0.075 | 0.088 | 64.5% |
| 400 | 0.062 | 0.099 | 0.050 | −0.005 | −0.009 | −0.029 | 0.009 | 0.061 | 0.070 | 75.9% |
| 500 | 0.052 | 0.082 | 0.042 | −0.004 | −0.008 | −0.024 | 0.008 | 0.051 | 0.059 | 84.1% |
| 600 | 0.044 | 0.070 | 0.037 | −0.004 | −0.007 | −0.020 | 0.006 | 0.044 | 0.050 | 89.7% |
| 750 | 0.037 | 0.058 | 0.030 | −0.003 | −0.006 | −0.016 | 0.005 | 0.037 | 0.042 | 94.4% |
| 900 | 0.031 | 0.049 | 0.026 | −0.003 | −0.005 | −0.013 | 0.004 | 0.031 | 0.035 | 96.7% |

At 300 K the principal values are 0.0451, 0.0716 and 0.147, and the terms between branches give 86% of the mean. From 300 to 600 K the mean goes as T to the power −0.80, where particles with a classical heat capacity would give −1. The value at 50 K hangs on few modes, and is the least sure.

With the heat capacity C, the mean conductivity gives the diffusivity κ/C, which sets how fast a change of temperature spreads, and the effusivity √(κC), which sets how much heat a surface takes up.

| T (K) | κ (W/(m K)) | C (MJ/(m³ K)) | Diffusivity (mm²/s) | Effusivity (W √s/(m² K)) |
| --- | --- | --- | --- | --- |
| 100 | 0.178 | 0.375 | 0.474 | 260 |
| 300 | 0.0878 | 0.386 | 0.228 | 180 |
| 600 | 0.0505 | 0.387 | 0.130 | 140 |

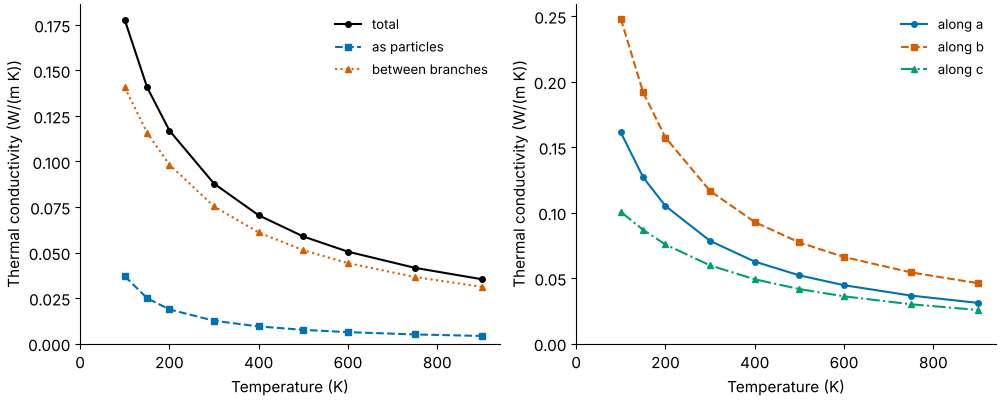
The lattice's thermal conductivity of S3, from the first run (on a mesh, with Lorentzian lines), as the mean over directions with its two parts (left), and in total along the conventional cell's axes (right).

#### Which phonons carry it

| Frequency (THz) | Particle conductivity at 300 K (mW/(m K)) |
| --- | --- |
| 0.00 to 0.12 | 0.1 |
| 0.12 to 0.24 | 2.7 |
| 0.24 to 0.36 | 1.2 |
| 0.36 to 0.49 | 1.4 |
| 0.49 to 0.61 | 0.9 |
| 0.61 to 0.73 | 0.7 |
| 0.73 to 0.85 | 0.3 |
| 0.85 to 0.97 | 0.3 |
| 0.97 to 1.09 | 0.6 |
| 1.09 to 1.22 | 0.5 |
| 1.22 to 1.34 | 0.6 |
| 1.34 to 1.46 | 0.4 |
| 1.46 to 1.58 | 0.2 |
| 1.58 to 1.70 | 0.3 |
| 1.70 to 1.82 | 0.5 |
| 1.82 to 1.95 | 0.5 |
| 1.95 to 2.07 | 0.4 |
| 2.07 to 2.19 | 0.3 |
| 2.19 to 2.31 | 0.3 |
| 2.31 to 2.43 | 0.2 |

| Mean free path up to (nm) | Share of the particle conductivity |
| --- | --- |
| 0.030 | 0.4% |
| 0.060 | 2.8% |
| 0.12 | 11.6% |
| 0.24 | 35.3% |
| 0.48 | 65.1% |
| 0.96 | 77.7% |
| 1.9 | 86.5% |

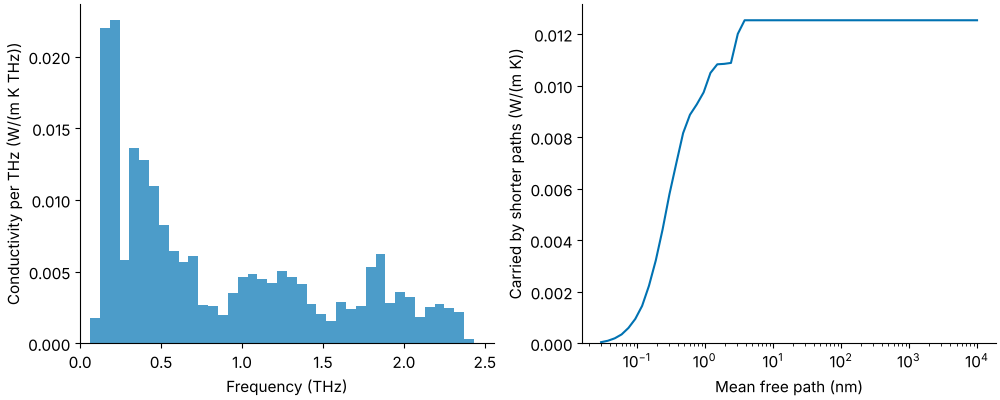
Which phonons of S3 carry the particle part of the conductivity at 300 K, by frequency (left) and accumulated over mean free path (right). Half of it comes from under 0.6 THz, and half from paths shorter than 0.33 nm.

Walls a distance L apart add a rate of about v/L to each mode. This is the mean conductivity with them, taking the terms between branches as unchanged, beside that of an isotopically pure crystal.

| T (K) | Large crystal | L = 10 nm | L = 30 nm | L = 100 nm | L = 1,000 nm | No isotopes |
| --- | --- | --- | --- | --- | --- | --- |
| 100 | 0.178 | 0.172 | 0.175 | 0.177 | 0.178 | 0.178 |
| 300 | 0.0878 | 0.0870 | 0.0875 | 0.0877 | 0.0878 | 0.0878 |
| 600 | 0.0505 | 0.0502 | 0.0504 | 0.0504 | 0.0505 | 0.0505 |

#### Convergence

At 300 K, as means over directions in W/(m K):

| Run | Wave vectors | Range of the constants (Å) | As particles | Between branches | Total |
| --- | --- | --- | --- | --- | --- |
| Main | 126 | 6.89 | 0.013 | 0.075 | 0.088 |
| Coarser mesh | 36 | 6.89 | 0.012 | 0.074 | 0.087 |
| Coarser mesh and shorter range | 36 | 5.66 | 0.118 | 0.173 | 0.292 |

The potential was tested against r²SCAN+rVV10 in a cell of 48 atoms of S3, at rest and with every atom moved at random by about 0.06 Å along each axis, one way and then the opposite way. The part of the forces that changes sign is harmonic, and the part that keeps its sign is anharmonic.

| Part | DFT's rms force (eV/Å) | The potential's over DFT's, by least squares | Rms miss |
| --- | --- | --- | --- |
| Harmonic | 0.0884 | 0.76 | 39% |
| Anharmonic | 0.0163 | 1.00 | 207% |

The runs' differences give an error bar on the mean at 300 K. Where the finer mesh gives more, what a mesh misses is taken to go as its spacing. The particle part goes as the harmonic constants to the power 3.5, over the square of the cubic ones, and the coherence roughly as the root of the harmonic ones. Scaling each set to match DFT's forces gives the last two rows.

| Source | Arithmetic | Change (W/(m K)) |
| --- | --- | --- |
| Mesh, carried on to an endless one | (0.088 − 0.087)/(∛(126/36) − 1) | 0.002 |
| Range of the constants | 0.292 − 0.087 | 0.205 |
| The potential against DFT, in the particle part | 0.013 × (1.00²/0.76^3.5 − 1) | 0.021 |
| The potential against DFT, in the coherence | 0.075 × (1/√0.76 − 1) | 0.011 |

The root of the sum of their squares is 0.206 W/(m K).

A finite mesh misses the longest sound waves, and relaxation times treat collisions that keep the crystal momentum as if they resisted the flow. Both tend to make the value too low, and leaving out four-phonon scattering and defects makes it too high.

### The polymorph's values

At 300 K the mean is 0.09 ± 0.21 W/(m K). That bar is the mean's alone, and covers the mesh and the range of the third-order constants, and the potential's difference from DFT. It doesn't cover the harmonic supercell's size, four-phonon scattering, the shift of frequencies with temperature or defects, which may matter more.

At 300 K S3 conducts 0.0784, 0.117 and 0.0597 W/(m K) along its conventional axes a, b and c. Half of its particle part comes from mean free paths under 0.33 nm, and grains of 30 nm would bring the mean down to 0.0875 W/(m K).

In S3 a shorter range for the third-order constants changes the value by 237%, so it isn't converged in that range. In S3 the modes' widths at 300 K average 65% of their frequencies, counting none as over 100%, and modes wider than their frequency hold 23.6% of the heat capacity. The theory takes the widths to be small, so the value is far rougher than its bar. This is the lattice's part alone. If it is a metal, as in the DFT that relaxed it, the electrons carry heat too and scatter the phonons, and both are left out. For these phonons DFT's structure of S3 was relaxed afresh in PET-MAD, which changed it by 10.0% in volume and up to 0.82 Å in an atom's place. The phonons are those of the result, which can differ from the search's structure too. With the force constants interpolated between the supercell's own wave vectors, S3 has imaginary modes down to 0.34i THz, which are left out of any sum that meets them. At q = (1/2, 1/2, 0) in the conventional cell's reciprocal axes, interpolation gives 0.34i THz, and a supercell that holds that wave vector gives 0.34 THz. So that mode is an artefact of the interpolation. False softness tends to overstate the atoms' thermal motion, and makes other values that hang on the lowest modes less sure. In S3 47% of the rms force at 100 K isn't harmonic, so its values at that temperature and above are rough. The values are for a perfect crystal, and assume that the phase survives at each temperature.

Across the most widely spaced lattice planes of S3, which are 44.2 Å apart, the static elastic constants give the slowest sound 0.58 km/s. At that speed it reaches the zone's edge at only 0.07 THz (the speed over twice the spacing), so the cut at 0.1 THz probably leaves out that whole branch along that direction. The conductivity that way may then be too low by more than its bar. Such soft modes can also change with the size of the displacements behind the force constants, which no bar covers.

The terms between branches here have Lorentzian lines, which overstate the pairs of modes that lie far apart in frequency. A rough test took the modes as damped oscillators instead, with 16 wave vectors, a small supercell and the widths found before. At 300 K it lowers the mean conductivity of S3 by 8%, or 11% in the worst direction. So the values with Lorentzians are probably too high by about that much, which their bars don't cover.

## Local structure and the atoms' vibrations of polymorph S3

The potential here is PET-MAD (pet-mad-s v1.6.0), an open one that learned r²SCAN and covers these elements. It has no spin–orbit coupling, and no bar covers that. Fr is given a mass of 223.02, and the heat and damage of radioactive decay are left out.

Total scattering and X-ray absorption fine structure see distances between atoms, blurred by vibration. Neighbours tend to move together, so the blur is less than their separate motions would give. For two atoms joined by the unit vector d, the mean square relative displacement is σ² = d·U₁·d + d·U₂·d − 2⟨(d·u₁)(d·u₂)⟩, where U is an atom's own mean square displacement and the last term is summed over all the phonons with their phases.

### Polymorph S3

The phonons are PET-MAD's, from a supercell of 192 atoms and a mesh of 22×6×2 wave vectors. Distances are those of its static structure, with no thermal expansion.

#### Near contacts

Each row is a set of contacts that symmetry makes equal, in the first shell of its two elements. Two elements are listed if their shortest distance is within 1.25 times the larger of their nearest-neighbour distances. A shell ends at the widest gap in their distances that begins within 1.35 times the shortest. σ² is in Å². The last column is the share of the two atoms' separate motion at 300 K that their moving together removes.

| Pair | Length (Å) | In the primitive cell | σ² at 20 K | σ² at 100 K | σ² at 200 K | σ² at 300 K | σ² at 450 K | σ² at 600 K | Correlation |
| --- | --- | --- | --- | --- | --- | --- | --- | --- | --- |
| Hg–Hg | 3.009 | 1 | 0.0032 | 0.0084 | 0.0161 | 0.0240 | 0.0359 | 0.0478 | 65% |
| Hg–Hg | 3.026 | 1 | 0.0031 | 0.0080 | 0.0154 | 0.0230 | 0.0344 | 0.0458 | 60% |
| Hg–Hg | 3.026 | 1 | 0.0032 | 0.0084 | 0.0161 | 0.0240 | 0.0359 | 0.0479 | 65% |
| Hg–Hg | 3.037 | 1 | 0.0032 | 0.0084 | 0.0163 | 0.0242 | 0.0362 | 0.0482 | 62% |
| Hg–Hg | 3.048 | 1 | 0.0033 | 0.0089 | 0.0171 | 0.0255 | 0.0381 | 0.0508 | 59% |
| Hg–Hg | 3.048 | 1 | 0.0033 | 0.0090 | 0.0174 | 0.0259 | 0.0388 | 0.0517 | 59% |
| Hg–Hg | 3.059 | 1 | 0.0034 | 0.0095 | 0.0183 | 0.0273 | 0.0408 | 0.0544 | 58% |
| Hg–Hg | 3.062 | 1 | 0.0034 | 0.0093 | 0.0179 | 0.0267 | 0.0400 | 0.0532 | 56% |
| Hg–Hg | 3.064 | 1 | 0.0037 | 0.0106 | 0.0205 | 0.0306 | 0.0458 | 0.0610 | 60% |
| Hg–Hg | 3.082 | 1 | 0.0036 | 0.0102 | 0.0198 | 0.0296 | 0.0442 | 0.0589 | 54% |
| Hg–Hg | 3.093 | 1 | 0.0038 | 0.0111 | 0.0216 | 0.0322 | 0.0481 | 0.0641 | 53% |
| Fr–Hg | 3.722 | 1 | 0.0036 | 0.0104 | 0.0203 | 0.0303 | 0.0454 | 0.0605 | 62% |
| Fr–Hg | 3.756 | 1 | 0.0038 | 0.0111 | 0.0217 | 0.0324 | 0.0485 | 0.0646 | 62% |
| Fr–Hg | 3.768 | 1 | 0.0039 | 0.0120 | 0.0234 | 0.0349 | 0.0522 | 0.0696 | 55% |
| Fr–Hg | 3.794 | 1 | 0.0037 | 0.0110 | 0.0214 | 0.0319 | 0.0478 | 0.0637 | 54% |
| Fr–Hg | 3.803 | 1 | 0.0041 | 0.0126 | 0.0247 | 0.0369 | 0.0553 | 0.0737 | 52% |
| Fr–Hg | 3.812 | 1 | 0.0039 | 0.0120 | 0.0234 | 0.0349 | 0.0523 | 0.0696 | 53% |
| Fr–Hg | 3.817 | 1 | 0.0039 | 0.0117 | 0.0229 | 0.0342 | 0.0513 | 0.0683 | 50% |
| Fr–Hg | 3.819 | 1 | 0.0041 | 0.0128 | 0.0251 | 0.0374 | 0.0560 | 0.0746 | 52% |
| Fr–Hg | 3.834 | 1 | 0.0039 | 0.0121 | 0.0236 | 0.0352 | 0.0527 | 0.0702 | 55% |
| Fr–Hg | 3.835 | 1 | 0.0042 | 0.0132 | 0.0258 | 0.0386 | 0.0578 | 0.0770 | 47% |
| Fr–Hg | 3.836 | 1 | 0.0039 | 0.0119 | 0.0232 | 0.0346 | 0.0518 | 0.0690 | 48% |
| Fr–Hg | 3.840 | 1 | 0.0043 | 0.0139 | 0.0272 | 0.0406 | 0.0608 | 0.0810 | 44% |
| Fr–Hg | 3.842 | 1 | 0.0040 | 0.0121 | 0.0237 | 0.0354 | 0.0530 | 0.0707 | 53% |
| Fr–Hg | 3.848 | 1 | 0.0041 | 0.0128 | 0.0250 | 0.0373 | 0.0559 | 0.0744 | 49% |
| Fr–Hg | 3.849 | 1 | 0.0042 | 0.0133 | 0.0261 | 0.0389 | 0.0583 | 0.0777 | 52% |
| Fr–Hg | 3.851 | 1 | 0.0040 | 0.0124 | 0.0242 | 0.0361 | 0.0540 | 0.0720 | 46% |
| Fr–Hg | 3.853 | 1 | 0.0041 | 0.0128 | 0.0251 | 0.0374 | 0.0560 | 0.0747 | 47% |
| Fr–Hg | 3.854 | 1 | 0.0040 | 0.0124 | 0.0242 | 0.0362 | 0.0542 | 0.0722 | 49% |
| Fr–Hg | 3.857 | 1 | 0.0042 | 0.0131 | 0.0257 | 0.0384 | 0.0575 | 0.0766 | 49% |
| Fr–Hg | 3.863 | 1 | 0.0042 | 0.0132 | 0.0258 | 0.0386 | 0.0578 | 0.0770 | 51% |
| Fr–Hg | 3.865 | 1 | 0.0042 | 0.0134 | 0.0261 | 0.0391 | 0.0585 | 0.0779 | 52% |
| Fr–Hg | 3.866 | 1 | 0.0042 | 0.0131 | 0.0257 | 0.0383 | 0.0574 | 0.0765 | 49% |
| Fr–Hg | 3.868 | 1 | 0.0043 | 0.0135 | 0.0264 | 0.0395 | 0.0591 | 0.0788 | 46% |
| Fr–Hg | 3.870 | 1 | 0.0041 | 0.0129 | 0.0253 | 0.0377 | 0.0565 | 0.0753 | 45% |
| Fr–Hg | 3.875 | 1 | 0.0049 | 0.0167 | 0.0328 | 0.0491 | 0.0735 | 0.0980 | 48% |
| Fr–Hg | 3.877 | 1 | 0.0042 | 0.0134 | 0.0261 | 0.0391 | 0.0585 | 0.0779 | 51% |
| Fr–Hg | 3.881 | 1 | 0.0043 | 0.0138 | 0.0270 | 0.0403 | 0.0604 | 0.0805 | 49% |
| Fr–Hg | 3.881 | 1 | 0.0043 | 0.0135 | 0.0264 | 0.0395 | 0.0591 | 0.0788 | 48% |
| Fr–Hg | 3.892 | 1 | 0.0043 | 0.0136 | 0.0266 | 0.0398 | 0.0596 | 0.0794 | 49% |
| Fr–Hg | 3.893 | 1 | 0.0043 | 0.0136 | 0.0266 | 0.0397 | 0.0594 | 0.0792 | 46% |
| Fr–Hg | 3.899 | 1 | 0.0042 | 0.0131 | 0.0257 | 0.0383 | 0.0574 | 0.0765 | 43% |
| Fr–Hg | 3.905 | 1 | 0.0044 | 0.0141 | 0.0275 | 0.0412 | 0.0616 | 0.0821 | 48% |
| Fr–Hg | 3.921 | 1 | 0.0048 | 0.0163 | 0.0320 | 0.0479 | 0.0717 | 0.0956 | 41% |
| Fr–Hg | 3.922 | 1 | 0.0045 | 0.0146 | 0.0286 | 0.0427 | 0.0639 | 0.0852 | 46% |
| Fr–Hg | 3.929 | 1 | 0.0044 | 0.0143 | 0.0281 | 0.0420 | 0.0628 | 0.0837 | 44% |
| Fr–Hg | 3.932 | 1 | 0.0044 | 0.0140 | 0.0274 | 0.0410 | 0.0614 | 0.0818 | 43% |
| Fr–Hg | 3.941 | 1 | 0.0054 | 0.0190 | 0.0374 | 0.0560 | 0.0839 | 0.1118 | 48% |
| Fr–Hg | 3.943 | 1 | 0.0046 | 0.0152 | 0.0298 | 0.0446 | 0.0668 | 0.0890 | 41% |
| Fr–Hg | 3.944 | 1 | 0.0044 | 0.0140 | 0.0274 | 0.0410 | 0.0614 | 0.0818 | 43% |
| Fr–Hg | 3.960 | 1 | 0.0045 | 0.0147 | 0.0287 | 0.0429 | 0.0643 | 0.0857 | 43% |
| Fr–Hg | 3.969 | 1 | 0.0047 | 0.0157 | 0.0307 | 0.0459 | 0.0688 | 0.0917 | 40% |
| Fr–Hg | 3.972 | 1 | 0.0046 | 0.0149 | 0.0293 | 0.0438 | 0.0656 | 0.0874 | 43% |
| Fr–Hg | 3.980 | 1 | 0.0053 | 0.0186 | 0.0366 | 0.0547 | 0.0820 | 0.1092 | 39% |
| Fr–Hg | 3.988 | 1 | 0.0053 | 0.0185 | 0.0364 | 0.0544 | 0.0815 | 0.1086 | 38% |
| Fr–Hg | 3.994 | 1 | 0.0056 | 0.0197 | 0.0388 | 0.0581 | 0.0870 | 0.1160 | 39% |
| Fr–Hg | 4.013 | 1 | 0.0049 | 0.0164 | 0.0323 | 0.0482 | 0.0722 | 0.0962 | 40% |
| Fr–Hg | 4.029 | 1 | 0.0051 | 0.0176 | 0.0346 | 0.0518 | 0.0776 | 0.1034 | 39% |
| Fr–Hg | 4.161 | 1 | 0.0060 | 0.0221 | 0.0436 | 0.0652 | 0.0977 | 0.1302 | 26% |
| Fr–Fr | 4.565 | 1 | 0.0049 | 0.0170 | 0.0335 | 0.0500 | 0.0750 | 0.0999 | 48% |

Where a shell is narrow, a measurement sees its thermal σ² and the static variance of its lengths added together. By kind, and split at any gap of over 0.2 Å, these are:

| Pair | Contacts in the primitive cell | Mean length (Å) | Static variance (Å²) | Thermal σ² at 20 K (Å²) | At 300 K | Range of lengths (Å) | Range of σ² at 300 K |
| --- | --- | --- | --- | --- | --- | --- | --- |
| Hg–Hg | 11 | 3.050 | 0.0006 | 0.0034 | 0.0266 | 3.009 to 3.093 | 0.0230 to 0.0322 |
| Fr–Hg | 48 | 3.888 | 0.0060 | 0.0044 | 0.0413 | 3.722 to 4.161 | 0.0303 to 0.0652 |
| Fr–Fr | 1 | 4.565 | 0.0000 | 0.0049 | 0.0500 | 4.565 to 4.565 | 0.0500 to 0.0500 |

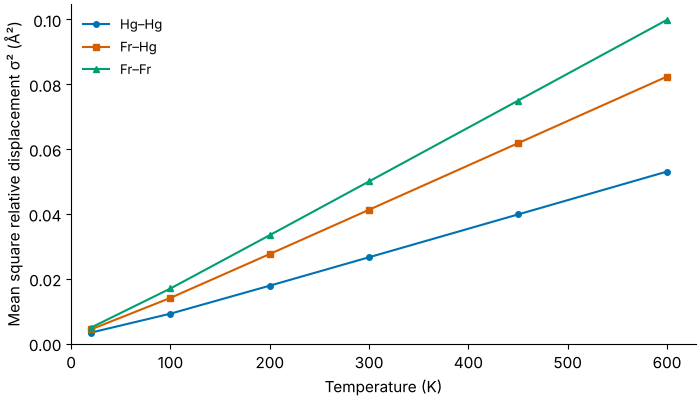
The mean σ² of each kind of near contact in S3. A stiff bond has a small value that rises slowly.

#### Pair distribution

Every pair within 13.5 Å adds a Gaussian of variance σ² at its distance. With ρᵢⱼ(r) the pairs of two elements per Å and per atom, each counted from both of its atoms, ρ the atoms per Å³ and w an element's weight, G(r) = Σ wᵢ·wⱼ·ρᵢⱼ(r)/(⟨w⟩²·r) − 4πr·ρ. Here ρ = 1/106.386. For X-rays w is taken as the atomic number. At 300 K, in 1/Å²:

| r (Å) | X-rays |
| --- | --- |
| 1.20 | −0.14 |
| 1.30 | −0.15 |
| 1.40 | −0.17 |
| 1.50 | −0.18 |
| 1.60 | −0.19 |
| 1.70 | −0.20 |
| 1.80 | −0.21 |
| 1.90 | −0.22 |
| 2.00 | −0.24 |
| 2.10 | −0.25 |
| 2.20 | −0.26 |
| 2.30 | −0.27 |
| 2.40 | −0.28 |
| 2.50 | −0.29 |
| 2.60 | −0.30 |
| 2.70 | −0.28 |
| 2.80 | −0.22 |
| 2.90 | −0.12 |
| 3.00 | −0.05 |
| 3.10 | −0.07 |
| 3.20 | −0.18 |
| 3.30 | −0.28 |
| 3.40 | −0.30 |
| 3.50 | −0.21 |
| 3.60 | −0.01 |
| 3.70 | 0.24 |
| 3.80 | 0.43 |
| 3.90 | 0.44 |
| 4.00 | 0.27 |
| 4.10 | 0.02 |
| 4.20 | −0.20 |
| 4.30 | −0.34 |
| 4.40 | −0.40 |
| 4.50 | −0.40 |
| 4.60 | −0.36 |
| 4.70 | −0.29 |
| 4.80 | −0.18 |
| 4.90 | −0.03 |
| 5.00 | 0.20 |
| 5.10 | 0.48 |
| 5.20 | 0.75 |
| 5.30 | 0.92 |
| 5.40 | 0.96 |
| 5.50 | 0.86 |
| 5.60 | 0.67 |
| 5.70 | 0.46 |
| 5.80 | 0.27 |
| 5.90 | 0.13 |
| 6.00 | 0.06 |
| 6.10 | 0.11 |
| 6.20 | 0.33 |
| 6.30 | 0.67 |
| 6.40 | 0.91 |
| 6.50 | 0.82 |
| 6.60 | 0.45 |
| 6.70 | 0.05 |
| 6.80 | −0.20 |
| 6.90 | −0.32 |
| 7.00 | −0.36 |
| 7.10 | −0.38 |
| 7.20 | −0.41 |
| 7.30 | −0.45 |
| 7.40 | −0.50 |
| 7.50 | −0.55 |
| 7.60 | −0.57 |
| 7.70 | −0.57 |
| 7.80 | −0.54 |
| 7.90 | −0.47 |
| 8.00 | −0.37 |

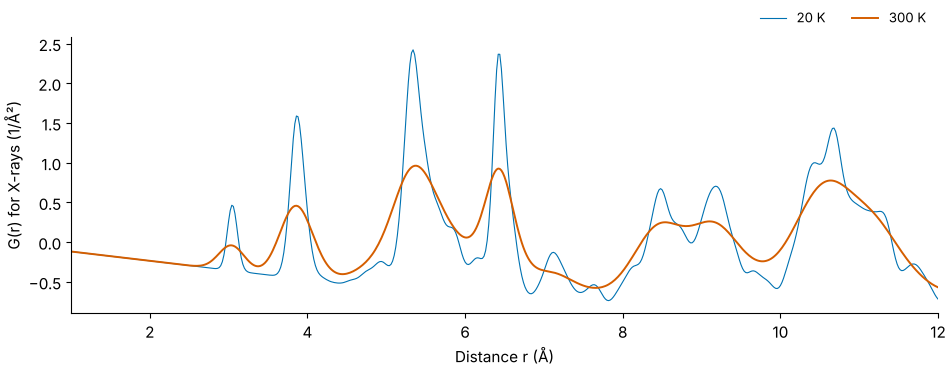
The reduced pair distribution function of S3 at 20 and 300 K, weighted for X-rays. The peaks' widths come from harmonic vibration alone, with no instrument's blur.

#### Kinetic energies and isotopes

An atom's kinetic energy K is half of its share of every mode's energy, and its mean force constant is its mass times its mean square angular frequency. K exceeds the classical 3kT/2 by an amount that, when hot, goes as the force constant over the mass, so among one element's sites the stiffest draws the heavy isotopes most. Modes too soft to count elsewhere are given their classical energy here. For a nominal isotope one unit heavier than the element's mean mass m, whether or not it has one, ln β = (K/kT − 3/2)/(m + 1), to first order in the mass. For the first site below at 300 K that is (38.942/25.852 − 1.5)/(200.59 + 1) = 0.03×10⁻³. Between two phases at equilibrium the difference of their 1000 ln β is the vibrational part of the fractionation, per thousand. In the heaviest elements the nucleus's size matters more.

| Element | Atoms | Nearest neighbour (Å) | K at 20 K (meV) | K at 300 K | K at 600 K | Force constant (N/m) | 1000 ln β at 300 K | At 600 K |
| --- | --- | --- | --- | --- | --- | --- | --- | --- |
| Hg | 1 | 3.026 | 4.598 | 38.942 | 77.638 | 26 | 0.03 | 0.01 |
| Hg | 1 | 3.009 | 3.983 | 38.887 | 77.611 | 17 | 0.02 | 0.01 |
| Hg | 1 | 3.026 | 4.382 | 38.922 | 77.628 | 23 | 0.03 | 0.01 |
| Hg | 1 | 3.009 | 4.435 | 38.927 | 77.630 | 24 | 0.03 | 0.01 |
| Hg | 1 | 3.026 | 4.383 | 38.921 | 77.628 | 23 | 0.03 | 0.01 |
| Hg | 1 | 3.048 | 4.490 | 38.931 | 77.633 | 24 | 0.03 | 0.01 |
| Hg | 1 | 3.048 | 4.434 | 38.926 | 77.630 | 24 | 0.03 | 0.01 |
| Hg | 1 | 3.037 | 4.485 | 38.931 | 77.632 | 24 | 0.03 | 0.01 |
| Fr | 1 | 4.983 | 4.453 | 38.935 | 77.634 | 28 | 0.03 | 0.01 |
| Fr | 1 | 5.342 | 4.316 | 38.920 | 77.627 | 25 | 0.02 | 0.01 |
| Fr | 1 | 5.134 | 4.410 | 38.928 | 77.631 | 27 | 0.03 | 0.01 |
| Fr | 1 | 5.185 | 4.583 | 38.945 | 77.639 | 29 | 0.03 | 0.01 |
| Fr | 1 | 5.342 | 4.357 | 38.923 | 77.629 | 26 | 0.03 | 0.01 |
| Fr | 1 | 5.340 | 4.579 | 38.945 | 77.639 | 29 | 0.03 | 0.01 |
| Fr | 1 | 5.342 | 4.092 | 38.899 | 77.616 | 21 | 0.02 | 0.01 |
| Fr | 1 | 5.342 | 4.598 | 38.945 | 77.640 | 30 | 0.03 | 0.01 |
| Fr | 1 | 5.342 | 4.421 | 38.928 | 77.631 | 27 | 0.03 | 0.01 |
| Fr | 1 | 5.342 | 4.347 | 38.924 | 77.629 | 26 | 0.03 | 0.01 |
| Fr | 1 | 5.251 | 3.907 | 38.884 | 77.609 | 19 | 0.02 | 0.00 |
| Fr | 1 | 5.342 | 4.333 | 38.922 | 77.628 | 25 | 0.02 | 0.01 |
| Fr | 1 | 5.342 | 4.209 | 38.913 | 77.623 | 24 | 0.02 | 0.01 |
| Fr | 1 | 4.923 | 4.103 | 38.904 | 77.619 | 22 | 0.02 | 0.01 |
| Fr | 1 | 3.812 | 4.079 | 38.894 | 77.614 | 20 | 0.02 | 0.00 |
| Fr | 1 | 3.768 | 4.065 | 38.893 | 77.614 | 20 | 0.02 | 0.00 |
| Fr | 1 | 3.835 | 3.849 | 38.874 | 77.604 | 17 | 0.02 | 0.00 |
| Fr | 1 | 3.756 | 4.247 | 38.909 | 77.622 | 23 | 0.02 | 0.01 |
| Fr | 1 | 3.969 | 4.282 | 38.914 | 77.624 | 24 | 0.02 | 0.01 |
| Fr | 1 | 4.798 | 3.952 | 38.884 | 77.609 | 19 | 0.02 | 0.00 |
| Fr | 1 | 5.342 | 4.462 | 38.933 | 77.634 | 27 | 0.03 | 0.01 |
| Fr | 1 | 4.949 | 3.832 | 38.881 | 77.607 | 18 | 0.02 | 0.00 |
| Fr | 1 | 4.949 | 4.221 | 38.915 | 77.625 | 24 | 0.02 | 0.01 |
| Fr | 1 | 5.330 | 4.343 | 38.927 | 77.631 | 26 | 0.03 | 0.01 |
| Fr | 1 | 5.342 | 4.177 | 38.908 | 77.621 | 23 | 0.02 | 0.01 |
| Fr | 1 | 5.342 | 4.359 | 38.926 | 77.630 | 26 | 0.03 | 0.01 |
| Fr | 1 | 5.342 | 4.494 | 38.935 | 77.635 | 28 | 0.03 | 0.01 |
| Fr | 1 | 5.342 | 4.466 | 38.933 | 77.634 | 27 | 0.03 | 0.01 |
| Fr | 1 | 5.342 | 4.209 | 38.909 | 77.622 | 23 | 0.02 | 0.01 |
| Fr | 1 | 5.342 | 4.371 | 38.923 | 77.629 | 26 | 0.03 | 0.01 |
| Fr | 1 | 5.342 | 4.216 | 38.911 | 77.622 | 23 | 0.02 | 0.01 |
| Fr | 1 | 5.342 | 4.416 | 38.929 | 77.632 | 27 | 0.03 | 0.01 |
| Fr | 1 | 5.342 | 4.617 | 38.950 | 77.642 | 30 | 0.03 | 0.01 |
| Fr | 1 | 5.342 | 4.520 | 38.941 | 77.637 | 29 | 0.03 | 0.01 |
| Fr | 1 | 3.842 | 4.378 | 38.920 | 77.627 | 25 | 0.02 | 0.01 |
| Fr | 1 | 3.848 | 4.268 | 38.910 | 77.622 | 23 | 0.02 | 0.01 |
| Fr | 1 | 3.794 | 4.290 | 38.913 | 77.623 | 24 | 0.02 | 0.01 |
| Fr | 1 | 3.905 | 4.157 | 38.900 | 77.617 | 22 | 0.02 | 0.01 |
| Fr | 1 | 4.983 | 3.280 | 38.831 | 77.583 | 9 | 0.01 | 0.00 |
| Fr | 1 | 3.722 | 4.052 | 38.891 | 77.613 | 20 | 0.02 | 0.00 |

### Limits

As a test, six supercells were drawn from the harmonic phonons' own distribution of displacements, with zero-point motion. This is the rms force that the harmonic constants miss in them, as a share of the whole, at the first of 100, 300 and 600 K where it passes 40%. A large share need not shift an element's mean frequency much.

| T (K) | All atoms of S3 | Hg | Fr |
| --- | --- | --- | --- |
| 100 | 47% | 37% | 50% |

The motion is harmonic, so the peaks are symmetric. These values have no error bar of their own. For these phonons DFT's structure of S3 was relaxed afresh in PET-MAD, which changed it by 10.0% in volume and up to 0.82 Å in an atom's place. The phonons are those of the result, which can differ from the search's structure too. With the force constants interpolated between the supercell's own wave vectors, S3 has imaginary modes down to 0.34i THz, which are left out of any sum that meets them. At q = (1/2, 1/2, 0) in the conventional cell's reciprocal axes, interpolation gives 0.34i THz, and a supercell that holds that wave vector gives 0.34 THz. So that mode is an artefact of the interpolation. False softness tends to overstate the atoms' thermal motion, and makes other values that hang on the lowest modes less sure. In S3 47% of the rms force at 100 K isn't harmonic, so its values at that temperature and above are rough. The Fr–Fr shell has no clear end, as the next distance after 4.565 Å is 4.686 Å. No neutron scattering length is tabulated for Fr in pymatgen, so no G(r) is given for neutrons.
